# Simulated properties of NaZn6Cu6Ag5I24, polymorph S875

The nominal charges in NaZn6Cu6Ag5I24 are Na +1, Zn +2, Cu +1, Ag +1 and I -1. A structure search gave the polymorphs and their orderings their names. “The learned potential” is the interatomic potential of that search. These logs supplement a report on the compound, whose other calculations supply the inputs that aren't derived here.

S875, an ordered state, as relaxed in r²SCAN+rVV10 with no U, in fractional coordinates:
P1; a 10.244, b 11.271, c 13.338, α 81.1, β 88.1, γ 64.3
Na 0.803 0.261 0.199
Zn 0.957 0.885 0.861
Zn 0.529 0.594 0.642
Zn 0.621 0.575 0.182
Zn 0.185 0.268 0.969
Zn 0.290 0.212 0.528
Zn 0.862 0.914 0.303
Cu 0.884 0.544 0.443
Cu 0.777 0.594 0.893
Cu 0.014 0.607 0.129
Cu 0.558 0.207 0.775
Cu 0.207 0.872 0.104
Cu 0.118 0.922 0.569
Ag 0.351 0.934 0.806
Ag 0.138 0.541 0.699
Ag 0.444 0.261 0.220
Ag 0.690 0.256 0.475
Ag 0.466 0.873 0.367
I 0.469 0.827 0.164
I 0.226 0.790 0.931
I 0.831 0.757 0.981
I 0.642 0.483 0.013
I 0.609 0.744 0.733
I 0.997 0.409 0.820
I 0.422 0.464 0.772
I 0.769 0.424 0.571
I 0.153 0.473 0.500
I 0.890 0.488 0.258
I 0.506 0.444 0.312
I 0.288 0.150 0.348
I 0.245 0.431 0.058
I 0.690 0.063 0.149
I 0.079 0.129 0.091
I 0.431 0.098 0.906
I 0.816 0.139 0.845
I 0.554 0.127 0.603
I 0.150 0.103 0.647
I 0.969 0.820 0.678
I 0.945 0.062 0.400
I 0.335 0.738 0.496
I 0.749 0.799 0.441
I 0.100 0.742 0.232
Na has 6 I at 3.01–3.31 Å; Zn has 4 I at 2.55–2.68 Å; Cu has 4 I at 2.56–2.73 Å; Ag has 4 I at 2.79–2.86 Å.
By those neighbours, no two Na share an anion; no two Zn share an anion; the Cu polyhedra share corners with one another and form isolated groups; the Ag polyhedra share corners with one another and form isolated groups. All the bonds between cations and anions together form a three-dimensional network.

A calculation below may use another cell or other axes, or relax the structure again.

## Thermal expansion and heat capacity of polymorph S875

The phonons here are calculated in the learned interatomic potential that was used for the structure search.

A harmonic crystal doesn't expand. A real one does because its frequencies change with strain, so that straining it can lower the phonons' free energy at the cost of some elastic energy. Two routes are taken. The first expands to first order about the static structure, which gives every direction. The second finds the least of the free energy over several volumes, which also gives the bulk modulus against temperature, but it keeps the static shape of the cell at each volume. Neither includes the change of frequency that the phonons' own amplitudes bring.

### Polymorph S875

The structure (P1, 42 atoms) was taken from DFT and relaxed again in the learned potential, since phonons need a structure at rest in the forces that are used. Its volume went from 32.605 to 32.505 Å³ per atom, a change of −0.3%, and the furthest that an atom moved within the cell was 0.075 Å. The conventional cell is then a = 10.230, b = 11.268 and c = 13.317 Å, with α = 81.0°, β = 88.1° and γ = 64.3°.

The force constants come from moving each of the 42 atoms of the primitive cell by ±0.02 Å along three axes, in a supercell of 210 atoms whose shortest repeat is 18.6 Å. On a mesh of 8×8×6 wave vectors, which avoids Γ, the frequencies reach 6.63 THz and average 2.87 THz. The lowest is 0.09 THz, so none is imaginary.

The mesh's modes are spread as follows, per atom of the crystal. Each mode is divided among the elements by their shares of its kinetic energy.

| Frequency (THz) | All | Na | Cu | Zn | Ag | I |
| --- | --- | --- | --- | --- | --- | --- |
| 0.00 to 0.22 | 0.0016 | 0.0000 | 0.0001 | 0.0001 | 0.0002 | 0.0011 |
| 0.22 to 0.44 | 0.0123 | 0.0001 | 0.0011 | 0.0011 | 0.0017 | 0.0083 |
| 0.44 to 0.66 | 0.0455 | 0.0002 | 0.0038 | 0.0037 | 0.0083 | 0.0295 |
| 0.66 to 0.88 | 0.1763 | 0.0010 | 0.0118 | 0.0099 | 0.0488 | 0.1049 |
| 0.88 to 1.11 | 0.2495 | 0.0014 | 0.0262 | 0.0119 | 0.0650 | 0.1450 |
| 1.11 to 1.33 | 0.2256 | 0.0013 | 0.0389 | 0.0136 | 0.0313 | 0.1404 |
| 1.33 to 1.55 | 0.1961 | 0.0011 | 0.0314 | 0.0193 | 0.0185 | 0.1257 |
| 1.55 to 1.77 | 0.2018 | 0.0012 | 0.0242 | 0.0326 | 0.0125 | 0.1314 |
| 1.77 to 1.99 | 0.1765 | 0.0010 | 0.0240 | 0.0264 | 0.0067 | 0.1184 |
| 1.99 to 2.21 | 0.0244 | 0.0001 | 0.0024 | 0.0031 | 0.0007 | 0.0182 |
| 2.21 to 2.43 | 0.0006 | 0.0000 | 0.0000 | 0.0000 | 0.0000 | 0.0006 |
| 2.43 to 2.65 | 0.0574 | 0.0003 | 0.0046 | 0.0022 | 0.0023 | 0.0481 |
| 2.65 to 2.87 | 0.0810 | 0.0004 | 0.0058 | 0.0030 | 0.0059 | 0.0659 |
| 2.87 to 3.09 | 0.1150 | 0.0007 | 0.0077 | 0.0031 | 0.0190 | 0.0845 |
| 3.09 to 3.32 | 0.1536 | 0.0008 | 0.0121 | 0.0029 | 0.0387 | 0.0992 |
| 3.32 to 3.54 | 0.1560 | 0.0013 | 0.0214 | 0.0022 | 0.0355 | 0.0957 |
| 3.54 to 3.76 | 0.1837 | 0.0020 | 0.0335 | 0.0021 | 0.0410 | 0.1051 |
| 3.76 to 3.98 | 0.1617 | 0.0083 | 0.0322 | 0.0020 | 0.0152 | 0.1039 |
| 3.98 to 4.20 | 0.1386 | 0.0076 | 0.0482 | 0.0015 | 0.0041 | 0.0773 |
| 4.20 to 4.42 | 0.1060 | 0.0008 | 0.0588 | 0.0016 | 0.0004 | 0.0444 |
| 4.42 to 4.64 | 0.0606 | 0.0048 | 0.0224 | 0.0090 | 0.0002 | 0.0242 |
| 4.64 to 4.86 | 0.0476 | 0.0035 | 0.0154 | 0.0127 | 0.0002 | 0.0159 |
| 4.86 to 5.08 | 0.0476 | 0.0101 | 0.0007 | 0.0229 | 0.0002 | 0.0137 |
| 5.08 to 5.30 | 0.0889 | 0.0036 | 0.0006 | 0.0566 | 0.0002 | 0.0280 |
| 5.30 to 5.53 | 0.1162 | 0.0144 | 0.0007 | 0.0667 | 0.0002 | 0.0342 |
| 5.53 to 5.75 | 0.0945 | 0.0020 | 0.0005 | 0.0631 | 0.0002 | 0.0287 |
| 5.75 to 5.97 | 0.0099 | 0.0002 | 0.0001 | 0.0067 | 0.0000 | 0.0029 |
| 5.97 to 6.19 | 0.0476 | 0.0011 | 0.0001 | 0.0327 | 0.0001 | 0.0136 |
| 6.41 to 6.63 | 0.0238 | 0.0022 | 0.0001 | 0.0159 | 0.0000 | 0.0056 |

#### Heat capacity and entropy

With x = hν/kT, a mode adds k·x²eˣ/(eˣ − 1)² to the heat capacity, k[x/(eˣ − 1) − ln(1 − e⁻ˣ)] to the entropy, and hν/2 + kT ln(1 − e⁻ˣ) to the free energy. These are averaged over the mesh, and given per atom. The mean square frequency is 10.79 THz², which corresponds to a Debye temperature of (h/k)·√(5⟨ν²⟩/3) = 204 K.

| T (K) | Free energy (meV) | Energy (meV) | Entropy (k) | Cv (k) | Cv (J/(g K)) |
| --- | --- | --- | --- | --- | --- |
| 0 | 17.81 | 17.81 | 0.0000 | 0.0000 | 0.0000 |
| 30 | 17.19 | 18.98 | 0.6918 | 1.0798 | 0.0861 |
| 40 | 16.44 | 20.06 | 1.0515 | 1.4285 | 0.1138 |
| 50 | 15.38 | 21.43 | 1.4027 | 1.7209 | 0.1372 |
| 75 | 11.47 | 25.72 | 2.2051 | 2.2214 | 0.1770 |
| 100 | 5.97 | 30.84 | 2.8857 | 2.4969 | 0.1990 |
| 125 | −0.88 | 36.40 | 3.4613 | 2.6541 | 0.2115 |
| 150 | −8.89 | 42.23 | 3.9543 | 2.7497 | 0.2191 |
| 200 | −27.74 | 54.33 | 4.7615 | 2.8530 | 0.2274 |
| 250 | −49.68 | 66.74 | 5.4042 | 2.9039 | 0.2314 |
| 300 | −74.15 | 79.32 | 5.9364 | 2.9325 | 0.2337 |
| 350 | −100.73 | 92.00 | 6.3898 | 2.9500 | 0.2351 |
| 400 | −129.13 | 104.73 | 6.7845 | 2.9615 | 0.2360 |
| 450 | −159.13 | 117.51 | 7.1338 | 2.9694 | 0.2367 |
| 500 | −190.55 | 130.32 | 7.4470 | 2.9751 | 0.2371 |
| 600 | −257.13 | 155.99 | 7.9901 | 2.9826 | 0.2377 |
| 700 | −328.02 | 181.71 | 8.4503 | 2.9871 | 0.2381 |
| 800 | −402.60 | 207.47 | 8.8494 | 2.9901 | 0.2383 |
| 900 | −480.40 | 233.24 | 9.2017 | 2.9921 | 0.2385 |
| 1000 | −561.08 | 259.03 | 9.5170 | 2.9936 | 0.2386 |

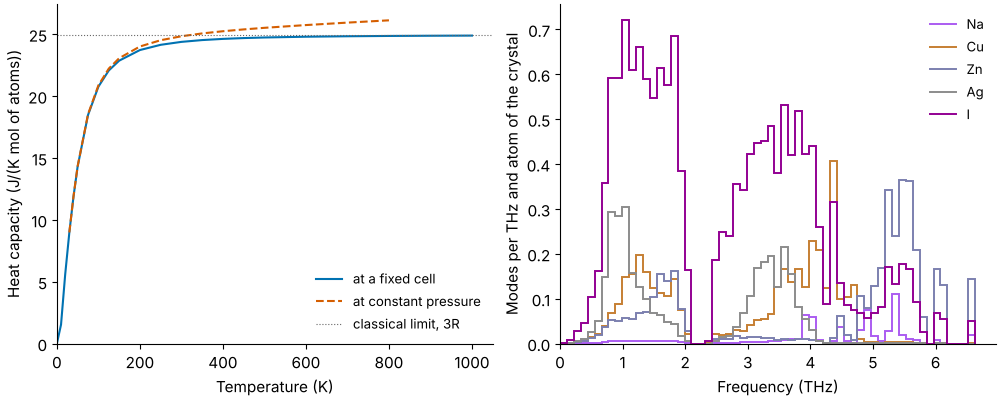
The lattice's heat capacity in S875 (left), and the density of the phonons from which it comes, divided among the elements by their shares of each mode's kinetic energy (right). The curve at constant pressure ends before the strain from warming passes 1.7% in the mean or 3% in one direction.

#### Stiffness

The cell was strained by ±0.6% in each of the six Voigt directions, with shears as engineering strains, and its atoms were relaxed each time. x, y and z are the Cartesian axes in which the conventional cell's unit vectors are a = (1.000, 0.000, 0.000), b = (0.433, 0.901, 0.000), c = (0.034, 0.158, 0.987). Stresses are in GPa, and positive in tension.

| Strain | xx | yy | zz | yz | xz | xy | Energy (meV/atom) | Largest shift (Å) |
| --- | --- | --- | --- | --- | --- | --- | --- | --- |
| +xx | 0.180 | 0.089 | 0.093 | −0.008 | −0.008 | 0.008 | 0.112 | 0.015 |
| −xx | −0.188 | −0.094 | −0.099 | 0.008 | 0.009 | −0.009 | 0.115 | 0.015 |
| +yy | 0.089 | 0.198 | 0.082 | 0.001 | 0.002 | −0.004 | 0.123 | 0.019 |
| −yy | −0.094 | −0.204 | −0.088 | −0.002 | −0.002 | 0.005 | 0.125 | 0.019 |
| +zz | 0.094 | 0.082 | 0.179 | −0.002 | −0.001 | 0.003 | 0.111 | 0.014 |
| −zz | −0.099 | −0.087 | −0.185 | 0.003 | 0.001 | −0.003 | 0.114 | 0.014 |
| +yz | −0.009 | 0.001 | −0.003 | 0.055 | 0.009 | −0.002 | 0.035 | 0.010 |
| −yz | 0.008 | −0.002 | 0.002 | −0.055 | −0.009 | 0.002 | 0.035 | 0.010 |
| +xz | −0.009 | 0.002 | −0.002 | 0.009 | 0.067 | −0.010 | 0.042 | 0.011 |
| −xz | 0.008 | −0.002 | 0.000 | −0.009 | −0.067 | 0.010 | 0.042 | 0.011 |
| +xy | 0.008 | −0.005 | 0.003 | −0.002 | −0.010 | 0.059 | 0.038 | 0.010 |
| −xy | −0.009 | 0.004 | −0.004 | 0.003 | 0.010 | −0.058 | 0.037 | 0.010 |

Each column of the stiffness is the difference between two such stresses over 0.012. So C₁₁ = (0.180 − (−0.188))/0.012 = 30.7 GPa. Making the matrix symmetric and giving it the relaxed structure's symmetry changes no entry by more than 0.1 GPa.

| C (GPa) | xx | yy | zz | yz | xz | xy |
| --- | --- | --- | --- | --- | --- | --- |
| xx | 30.7 | 15.3 | 16.1 | −1.4 | −1.5 | 1.4 |
| yy | 15.3 | 33.4 | 14.1 | 0.2 | 0.3 | −0.8 |
| zz | 16.1 | 14.1 | 30.3 | −0.4 | −0.2 | 0.6 |
| yz | −1.4 | 0.2 | −0.4 | 9.2 | 1.5 | −0.4 |
| xz | −1.5 | 0.3 | −0.2 | 1.5 | 11.1 | −1.7 |
| xy | 1.4 | −0.8 | 0.6 | −0.4 | −1.7 | 9.8 |

Its least eigenvalue is 8.0 GPa, so it resists every strain. Its inverse is the compliance S, and one over the sum of S's upper left nine entries is the static bulk modulus under even pressure, 20.5 GPa.

#### Grüneisen parameters

The force constants were calculated again in each of the twelve strained cells. A mode with eigenvector e and angular frequency ω then has γᵢ = −⟨e|∂D/∂εᵢ|e⟩/(2ω²) = −∂ln ω/∂εᵢ, where D is the dynamical matrix, and its volume parameter is the mean of γ along x, y and z. The optical modes at Γ are these. Modes within 0.005 THz share their mean. No separate long-range electric term is added to the phonons, so the splitting of longitudinal from transverse optical modes is missing at Γ and rough near it.

| Mode | THz | Mostly | γ xx | γ yy | γ zz | γ volume |
| --- | --- | --- | --- | --- | --- | --- |
| 4 | 0.74 | I 72% | 0.63 | 0.58 | 1.04 | 0.75 |
| 5 | 0.75 | I 50% | −0.10 | −0.95 | −0.34 | −0.46 |
| 6 | 0.81 | I 53% | 0.41 | 0.05 | −0.29 | 0.06 |
| 7 | 0.82 | I 58% | 0.19 | 0.30 | 0.23 | 0.24 |
| 8 | 0.83 | I 55% | 0.68 | 0.84 | 0.63 | 0.72 |
| 9 | 0.85 | I 57% | 0.11 | −0.60 | −0.25 | −0.25 |
| 10 | 0.87 | I 61% | 1.11 | 0.26 | 1.18 | 0.85 |
| 11 | 0.91 | I 62% | 0.60 | 0.51 | 0.55 | 0.55 |
| 12 | 0.93 | I 54% | 0.78 | 0.59 | 0.42 | 0.60 |
| 13 | 0.96 | I 58% | 0.46 | 0.38 | 0.33 | 0.39 |
| 14 | 1.00 | I 56% | 0.68 | 0.63 | 0.28 | 0.53 |
| 15 | 1.01 | I 61% | 0.84 | 0.71 | 0.81 | 0.79 |
| 16 | 1.02 | I 55% | 0.53 | 0.93 | 0.57 | 0.67 |
| 17 | 1.05 | I 60% | 0.92 | 0.71 | 0.58 | 0.74 |
| 18 | 1.06 | I 55% | 1.08 | 0.86 | 0.86 | 0.93 |
| 19 | 1.07 | I 62% | 0.84 | 1.02 | 0.67 | 0.84 |
| 20 | 1.09 | I 51% | 0.41 | 0.49 | 0.58 | 0.49 |
| 21 | 1.11 | I 58% | 1.00 | 0.42 | 0.46 | 0.63 |
| 22 | 1.13 | I 64% | 0.65 | 0.88 | 0.71 | 0.75 |
| 23 | 1.18 | I 59% | 0.59 | 1.26 | 0.78 | 0.87 |
| 24 | 1.21 | I 60% | 1.01 | 0.50 | 1.19 | 0.90 |
| 25 | 1.22 | I 63% | 1.02 | 0.66 | 1.11 | 0.93 |
| 26 | 1.25 | I 64% | 1.05 | 1.15 | 0.56 | 0.92 |
| 27 | 1.26 | I 65% | 0.91 | 0.69 | 1.22 | 0.94 |
| 28 | 1.29 | I 62% | 0.83 | 0.67 | 0.60 | 0.70 |
| 29 | 1.31 | I 57% | 0.43 | 0.62 | 0.81 | 0.62 |
| 30 | 1.33 | I 65% | 0.82 | 0.75 | 0.56 | 0.71 |
| 31 | 1.37 | I 62% | 1.10 | 0.77 | 1.50 | 1.12 |
| 32 | 1.38 | I 62% | 1.20 | 0.94 | 0.72 | 0.95 |
| 33 | 1.41 | I 60% | 0.70 | 0.68 | 0.65 | 0.67 |
| 34 | 1.42 | I 66% | 0.66 | 1.03 | 0.84 | 0.84 |
| 35 | 1.45 | I 65% | 0.73 | 1.22 | 0.96 | 0.97 |
| 36 | 1.47 | I 55% | 1.07 | 1.07 | 0.99 | 1.05 |
| 37 | 1.51 | I 72% | 1.39 | 1.01 | 1.49 | 1.30 |
| 38 | 1.54 | I 65% | 1.22 | 0.75 | 0.74 | 0.91 |
| 39 | 1.55 | I 64% | 0.58 | 0.85 | 0.85 | 0.76 |
| 40 | 1.59 | I 60% | 0.82 | 0.43 | 0.91 | 0.72 |
| 41 | 1.61 | I 63% | 0.70 | 0.11 | 0.51 | 0.44 |
| 42 | 1.65 | I 64% | 0.74 | 0.58 | 0.86 | 0.73 |
| 43 | 1.65 | I 67% | 0.74 | 0.58 | 0.86 | 0.73 |
| 44 | 1.68 | I 66% | 1.15 | 0.82 | 0.95 | 0.97 |
| 45 | 1.70 | I 70% | 1.23 | 1.04 | 1.04 | 1.10 |
| 46 | 1.72 | I 69% | 0.95 | 0.76 | 0.64 | 0.79 |
| 47 | 1.74 | I 69% | 0.91 | 0.78 | 0.90 | 0.86 |
| 48 | 1.79 | I 70% | 1.22 | 1.13 | 0.97 | 1.11 |
| 49 | 1.83 | I 66% | 0.95 | 0.79 | 0.61 | 0.78 |
| 50 | 1.85 | I 61% | 0.74 | 0.68 | 0.87 | 0.77 |
| 51 | 1.87 | I 67% | 1.12 | 1.10 | 0.56 | 0.92 |
| 52 | 1.89 | I 64% | 0.98 | 0.75 | 0.77 | 0.83 |
| 53 | 1.92 | I 71% | 1.33 | 1.23 | 1.36 | 1.31 |
| 54 | 1.95 | I 73% | 1.51 | 1.15 | 1.23 | 1.30 |
| 55 | 2.08 | I 76% | 1.41 | 1.63 | 1.48 | 1.51 |
| 56 | 2.42 | I 90% | 2.16 | 2.09 | 2.30 | 2.19 |
| 57 | 2.63 | I 75% | 1.83 | 1.77 | 1.95 | 1.85 |
| 58 | 2.67 | I 84% | 1.56 | 1.57 | 1.31 | 1.48 |
| 59 | 2.77 | I 81% | 1.64 | 1.46 | 1.52 | 1.54 |
| 60 | 2.84 | I 84% | 1.25 | 1.28 | 1.33 | 1.29 |
| 61 | 2.86 | I 79% | 1.17 | 1.43 | 1.28 | 1.29 |
| 62 | 2.89 | I 81% | 1.29 | 1.21 | 1.24 | 1.24 |
| 63 | 2.96 | I 71% | 1.19 | 1.16 | 1.24 | 1.19 |
| 64 | 3.01 | I 77% | 1.22 | 1.47 | 1.07 | 1.26 |
| 65 | 3.04 | I 68% | 1.33 | 1.31 | 1.24 | 1.29 |
| 66 | 3.07 | I 69% | 1.13 | 1.44 | 0.96 | 1.18 |
| 67 | 3.11 | I 63% | 1.35 | 1.72 | 1.52 | 1.53 |
| 68 | 3.15 | I 62% | 1.34 | 1.42 | 1.25 | 1.33 |
| 69 | 3.20 | I 66% | 1.30 | 1.43 | 1.09 | 1.28 |
| 70 | 3.24 | I 64% | 1.10 | 1.49 | 1.00 | 1.20 |
| 71 | 3.26 | I 61% | 1.21 | 1.19 | 1.10 | 1.17 |
| 72 | 3.29 | I 65% | 1.44 | 1.61 | 1.00 | 1.35 |
| 73 | 3.31 | I 64% | 1.39 | 1.30 | 1.31 | 1.34 |
| 74 | 3.36 | I 63% | 1.27 | 1.29 | 1.15 | 1.24 |
| 75 | 3.37 | I 75% | 1.27 | 1.29 | 1.15 | 1.24 |
| 76 | 3.40 | I 62% | 1.08 | 1.31 | 1.48 | 1.29 |
| 77 | 3.44 | I 58% | 1.41 | 1.21 | 1.36 | 1.33 |
| 78 | 3.49 | I 57% | 1.31 | 1.34 | 1.61 | 1.42 |
| 79 | 3.50 | I 55% | 1.31 | 1.34 | 1.61 | 1.42 |
| 80 | 3.57 | I 58% | 1.31 | 1.33 | 1.22 | 1.29 |
| 81 | 3.57 | I 54% | 1.31 | 1.33 | 1.22 | 1.29 |
| 82 | 3.62 | I 53% | 1.43 | 1.56 | 1.42 | 1.47 |
| 83 | 3.64 | I 58% | 1.30 | 1.39 | 1.65 | 1.45 |
| 84 | 3.67 | I 57% | 1.40 | 1.24 | 1.41 | 1.35 |
| 85 | 3.70 | I 59% | 1.24 | 1.31 | 1.20 | 1.25 |
| 86 | 3.72 | I 55% | 1.21 | 1.53 | 1.33 | 1.36 |
| 87 | 3.74 | I 58% | 1.41 | 1.27 | 1.32 | 1.33 |
| 88 | 3.81 | I 69% | 1.17 | 1.11 | 1.09 | 1.12 |
| 89 | 3.81 | I 61% | 1.15 | 1.22 | 1.25 | 1.21 |
| 90 | 3.84 | I 72% | 1.04 | 1.12 | 1.21 | 1.12 |
| 91 | 3.87 | I 76% | 1.05 | 1.01 | 1.11 | 1.06 |
| 92 | 3.88 | I 70% | 1.09 | 1.05 | 1.22 | 1.12 |
| 93 | 3.97 | I 49% | 1.70 | 1.91 | 1.55 | 1.72 |
| 94 | 3.99 | I 54% | 1.35 | 1.69 | 1.50 | 1.52 |
| 95 | 4.03 | I 64% | 1.10 | 1.24 | 0.99 | 1.11 |
| 96 | 4.05 | I 48% | 1.47 | 1.19 | 1.31 | 1.32 |
| 97 | 4.07 | I 60% | 1.35 | 1.02 | 1.07 | 1.14 |
| 98 | 4.13 | I 58% | 1.09 | 1.20 | 1.09 | 1.12 |
| 99 | 4.17 | I 50% | 1.20 | 1.25 | 0.92 | 1.12 |
| 100 | 4.22 | Cu 58% | 1.07 | 1.43 | 1.08 | 1.19 |
| 101 | 4.31 | Cu 58% | 1.10 | 1.42 | 1.10 | 1.21 |
| 102 | 4.34 | Cu 56% | 1.14 | 1.27 | 1.20 | 1.21 |
| 103 | 4.37 | Cu 54% | 1.21 | 1.18 | 1.23 | 1.21 |
| 104 | 4.40 | Cu 46% | 0.88 | 1.02 | 1.05 | 0.99 |
| 105 | 4.49 | I 40% | 0.86 | 0.92 | 1.07 | 0.95 |
| 106 | 4.56 | Cu 55% | 1.35 | 1.20 | 0.95 | 1.17 |
| 107 | 4.74 | Cu 61% | 1.40 | 0.90 | 1.29 | 1.20 |
| 108 | 4.78 | Zn 49% | 0.95 | 0.95 | 1.15 | 1.02 |
| 109 | 4.94 | Zn 36% | 0.86 | 1.35 | 0.79 | 1.00 |
| 110 | 5.04 | Zn 58% | 0.77 | 0.67 | 0.80 | 0.75 |
| 111 | 5.14 | Zn 66% | 0.90 | 0.80 | 0.71 | 0.81 |
| 112 | 5.17 | Zn 63% | 0.76 | 1.03 | 0.44 | 0.74 |
| 113 | 5.24 | Zn 66% | 0.69 | 0.83 | 0.53 | 0.68 |
| 114 | 5.28 | Zn 45% | 0.90 | 0.98 | 0.98 | 0.95 |
| 115 | 5.33 | Zn 43% | 0.92 | 1.14 | 0.97 | 1.01 |
| 116 | 5.38 | Zn 66% | 0.82 | 0.63 | 0.84 | 0.76 |
| 117 | 5.46 | Zn 63% | 0.85 | 0.95 | 0.81 | 0.87 |
| 118 | 5.48 | Zn 67% | 0.64 | 1.05 | 0.79 | 0.83 |
| 119 | 5.49 | Zn 66% | 0.65 | 1.10 | 0.91 | 0.89 |
| 120 | 5.51 | Zn 63% | 0.61 | 0.75 | 0.74 | 0.70 |
| 121 | 5.57 | Zn 69% | 0.65 | 0.85 | 1.00 | 0.83 |
| 122 | 5.64 | Zn 68% | 0.90 | 0.66 | 0.56 | 0.71 |
| 123 | 5.66 | Zn 69% | 0.80 | 0.93 | 0.56 | 0.76 |
| 124 | 5.97 | Zn 68% | 0.95 | 0.63 | 0.45 | 0.68 |
| 125 | 6.07 | Zn 69% | 0.61 | 0.50 | 0.52 | 0.54 |
| 126 | 6.61 | Zn 66% | 0.68 | 1.19 | 0.56 | 0.81 |

Over the whole mesh, with the branches numbered by frequency at each wave vector:

| Branch | Range (THz) | Mean γ | Its standard deviation | Heat capacity at 300 K (k) | Mostly |
| --- | --- | --- | --- | --- | --- |
| 1 | 0.09 to 0.65 | 0.76 | 0.28 | 0.989 | I 66% |
| 2 | 0.11 to 0.69 | 0.84 | 0.27 | 0.999 | I 65% |
| 3 | 0.22 to 0.75 | 0.96 | 0.71 | 0.999 | I 63% |
| 4 | 0.58 to 0.78 | 0.71 | 0.36 | 0.999 | I 62% |
| 5 | 0.70 to 0.80 | 0.53 | 0.36 | 0.999 | I 60% |
| 6 | 0.72 to 0.82 | 0.47 | 0.33 | 0.999 | I 59% |
| 7 | 0.75 to 0.83 | 0.54 | 0.31 | 0.999 | I 59% |
| 8 | 0.78 to 0.86 | 0.51 | 0.27 | 0.999 | I 58% |
| 9 | 0.81 to 0.88 | 0.51 | 0.27 | 0.998 | I 58% |
| 10 | 0.83 to 0.91 | 0.57 | 0.26 | 0.998 | I 58% |
| 11 | 0.86 to 0.93 | 0.59 | 0.24 | 0.998 | I 58% |
| 12 | 0.87 to 0.95 | 0.64 | 0.24 | 0.998 | I 58% |
| 13 | 0.89 to 0.97 | 0.70 | 0.21 | 0.998 | I 58% |
| 14 | 0.94 to 0.99 | 0.73 | 0.23 | 0.998 | I 58% |
| 15 | 0.96 to 1.02 | 0.70 | 0.23 | 0.998 | I 58% |
| 16 | 0.99 to 1.03 | 0.70 | 0.20 | 0.998 | I 58% |
| 17 | 1.01 to 1.05 | 0.70 | 0.18 | 0.998 | I 58% |
| 18 | 1.02 to 1.07 | 0.74 | 0.17 | 0.998 | I 57% |
| 19 | 1.05 to 1.09 | 0.79 | 0.20 | 0.998 | I 58% |
| 20 | 1.06 to 1.11 | 0.86 | 0.20 | 0.997 | I 59% |
| 21 | 1.07 to 1.14 | 0.87 | 0.18 | 0.997 | I 60% |
| 22 | 1.11 to 1.16 | 0.89 | 0.20 | 0.997 | I 61% |
| 23 | 1.13 to 1.19 | 0.92 | 0.23 | 0.997 | I 62% |
| 24 | 1.15 to 1.21 | 0.93 | 0.19 | 0.997 | I 63% |
| 25 | 1.17 to 1.24 | 0.93 | 0.19 | 0.997 | I 63% |
| 26 | 1.20 to 1.26 | 0.92 | 0.19 | 0.997 | I 64% |
| 27 | 1.22 to 1.28 | 0.91 | 0.21 | 0.997 | I 63% |
| 28 | 1.24 to 1.29 | 0.80 | 0.16 | 0.997 | I 62% |
| 29 | 1.28 to 1.32 | 0.74 | 0.14 | 0.996 | I 61% |
| 30 | 1.30 to 1.35 | 0.76 | 0.12 | 0.996 | I 62% |
| 31 | 1.32 to 1.36 | 0.82 | 0.14 | 0.996 | I 62% |
| 32 | 1.35 to 1.39 | 0.87 | 0.13 | 0.996 | I 64% |
| 33 | 1.37 to 1.41 | 0.91 | 0.16 | 0.996 | I 65% |
| 34 | 1.39 to 1.45 | 0.88 | 0.15 | 0.996 | I 65% |
| 35 | 1.41 to 1.47 | 0.80 | 0.15 | 0.996 | I 65% |
| 36 | 1.45 to 1.52 | 0.85 | 0.16 | 0.995 | I 64% |
| 37 | 1.47 to 1.55 | 0.87 | 0.17 | 0.995 | I 64% |
| 38 | 1.51 to 1.57 | 0.85 | 0.14 | 0.995 | I 65% |
| 39 | 1.53 to 1.59 | 0.83 | 0.12 | 0.995 | I 65% |
| 40 | 1.55 to 1.62 | 0.80 | 0.15 | 0.995 | I 64% |
| 41 | 1.57 to 1.64 | 0.78 | 0.14 | 0.995 | I 64% |
| 42 | 1.60 to 1.66 | 0.87 | 0.17 | 0.994 | I 64% |
| 43 | 1.63 to 1.69 | 0.84 | 0.14 | 0.994 | I 65% |
| 44 | 1.66 to 1.73 | 0.78 | 0.14 | 0.994 | I 66% |
| 45 | 1.68 to 1.74 | 0.79 | 0.13 | 0.994 | I 66% |
| 46 | 1.70 to 1.78 | 0.86 | 0.15 | 0.994 | I 66% |
| 47 | 1.73 to 1.79 | 0.85 | 0.12 | 0.993 | I 66% |
| 48 | 1.77 to 1.82 | 0.89 | 0.13 | 0.993 | I 66% |
| 49 | 1.80 to 1.84 | 0.87 | 0.10 | 0.993 | I 66% |
| 50 | 1.82 to 1.85 | 0.89 | 0.12 | 0.993 | I 66% |
| 51 | 1.83 to 1.89 | 1.01 | 0.20 | 0.993 | I 66% |
| 52 | 1.85 to 1.93 | 0.97 | 0.17 | 0.992 | I 66% |
| 53 | 1.88 to 1.95 | 1.14 | 0.13 | 0.992 | I 69% |
| 54 | 1.91 to 1.99 | 1.32 | 0.16 | 0.992 | I 71% |
| 55 | 1.99 to 2.09 | 1.33 | 0.15 | 0.991 | I 74% |
| 56 | 2.43 to 2.51 | 1.91 | 0.10 | 0.987 | I 83% |
| 57 | 2.53 to 2.62 | 1.67 | 0.11 | 0.986 | I 84% |
| 58 | 2.61 to 2.71 | 1.56 | 0.12 | 0.985 | I 83% |
| 59 | 2.67 to 2.81 | 1.41 | 0.07 | 0.984 | I 83% |
| 60 | 2.77 to 2.86 | 1.41 | 0.08 | 0.983 | I 81% |
| 61 | 2.82 to 2.90 | 1.35 | 0.07 | 0.983 | I 79% |
| 62 | 2.86 to 2.95 | 1.31 | 0.05 | 0.982 | I 78% |
| 63 | 2.93 to 2.99 | 1.32 | 0.08 | 0.982 | I 73% |
| 64 | 2.99 to 3.03 | 1.33 | 0.07 | 0.981 | I 74% |
| 65 | 3.02 to 3.09 | 1.30 | 0.06 | 0.980 | I 72% |
| 66 | 3.07 to 3.11 | 1.31 | 0.07 | 0.980 | I 66% |
| 67 | 3.10 to 3.15 | 1.38 | 0.06 | 0.979 | I 65% |
| 68 | 3.13 to 3.19 | 1.33 | 0.07 | 0.979 | I 66% |
| 69 | 3.17 to 3.23 | 1.31 | 0.07 | 0.979 | I 66% |
| 70 | 3.20 to 3.27 | 1.30 | 0.07 | 0.978 | I 65% |
| 71 | 3.25 to 3.30 | 1.28 | 0.07 | 0.977 | I 63% |
| 72 | 3.28 to 3.33 | 1.32 | 0.06 | 0.977 | I 63% |
| 73 | 3.30 to 3.35 | 1.32 | 0.06 | 0.977 | I 63% |
| 74 | 3.31 to 3.38 | 1.26 | 0.07 | 0.976 | I 65% |
| 75 | 3.36 to 3.41 | 1.28 | 0.06 | 0.976 | I 63% |
| 76 | 3.40 to 3.45 | 1.25 | 0.06 | 0.975 | I 63% |
| 77 | 3.44 to 3.50 | 1.28 | 0.05 | 0.975 | I 61% |
| 78 | 3.48 to 3.51 | 1.38 | 0.06 | 0.974 | I 58% |
| 79 | 3.50 to 3.55 | 1.34 | 0.03 | 0.974 | I 54% |
| 80 | 3.54 to 3.58 | 1.34 | 0.07 | 0.973 | I 58% |
| 81 | 3.57 to 3.61 | 1.35 | 0.05 | 0.973 | I 56% |
| 82 | 3.60 to 3.63 | 1.38 | 0.06 | 0.973 | I 56% |
| 83 | 3.62 to 3.64 | 1.38 | 0.04 | 0.972 | I 59% |
| 84 | 3.67 to 3.68 | 1.31 | 0.03 | 0.972 | I 57% |
| 85 | 3.68 to 3.70 | 1.35 | 0.05 | 0.971 | I 57% |
| 86 | 3.70 to 3.75 | 1.30 | 0.03 | 0.971 | I 58% |
| 87 | 3.74 to 3.78 | 1.26 | 0.04 | 0.970 | I 57% |
| 88 | 3.78 to 3.81 | 1.13 | 0.04 | 0.970 | I 66% |
| 89 | 3.81 to 3.84 | 1.18 | 0.04 | 0.969 | I 66% |
| 90 | 3.83 to 3.86 | 1.16 | 0.06 | 0.969 | I 71% |
| 91 | 3.86 to 3.89 | 1.14 | 0.03 | 0.969 | I 70% |
| 92 | 3.88 to 3.91 | 1.13 | 0.03 | 0.968 | I 71% |
| 93 | 3.95 to 3.98 | 1.68 | 0.10 | 0.967 | I 48% |
| 94 | 3.97 to 4.00 | 1.48 | 0.15 | 0.967 | I 55% |
| 95 | 4.00 to 4.03 | 1.18 | 0.09 | 0.966 | I 61% |
| 96 | 4.05 to 4.09 | 1.27 | 0.07 | 0.965 | I 54% |
| 97 | 4.07 to 4.11 | 1.16 | 0.04 | 0.965 | I 58% |
| 98 | 4.12 to 4.14 | 1.16 | 0.02 | 0.964 | I 55% |
| 99 | 4.16 to 4.18 | 1.16 | 0.02 | 0.964 | I 50% |
| 100 | 4.22 to 4.23 | 1.18 | 0.02 | 0.963 | Cu 58% |
| 101 | 4.31 to 4.34 | 1.21 | 0.02 | 0.961 | Cu 56% |
| 102 | 4.34 to 4.36 | 1.19 | 0.02 | 0.961 | Cu 56% |
| 103 | 4.36 to 4.38 | 1.21 | 0.01 | 0.960 | Cu 55% |
| 104 | 4.40 to 4.44 | 0.99 | 0.02 | 0.959 | Cu 49% |
| 105 | 4.46 to 4.51 | 0.95 | 0.01 | 0.958 | I 38% |
| 106 | 4.55 to 4.58 | 1.19 | 0.01 | 0.957 | Cu 48% |
| 107 | 4.73 to 4.75 | 1.19 | 0.02 | 0.953 | Cu 60% |
| 108 | 4.78 to 4.86 | 0.96 | 0.07 | 0.952 | Zn 49% |
| 109 | 4.92 to 4.96 | 0.99 | 0.02 | 0.950 | Zn 37% |
| 110 | 5.01 to 5.07 | 0.74 | 0.01 | 0.947 | Zn 60% |
| 111 | 5.12 to 5.15 | 0.82 | 0.01 | 0.946 | Zn 66% |
| 112 | 5.17 to 5.23 | 0.72 | 0.03 | 0.944 | Zn 65% |
| 113 | 5.22 to 5.29 | 0.72 | 0.03 | 0.943 | Zn 64% |
| 114 | 5.27 to 5.32 | 0.72 | 0.09 | 0.942 | Zn 60% |
| 115 | 5.32 to 5.36 | 1.20 | 0.11 | 0.941 | Na 42% |
| 116 | 5.37 to 5.42 | 0.86 | 0.06 | 0.940 | Zn 61% |
| 117 | 5.41 to 5.46 | 0.79 | 0.06 | 0.939 | Zn 64% |
| 118 | 5.45 to 5.49 | 0.78 | 0.06 | 0.938 | Zn 65% |
| 119 | 5.47 to 5.58 | 0.79 | 0.04 | 0.937 | Zn 65% |
| 120 | 5.51 to 5.60 | 0.82 | 0.02 | 0.937 | Zn 66% |
| 121 | 5.55 to 5.65 | 0.80 | 0.04 | 0.936 | Zn 67% |
| 122 | 5.61 to 5.71 | 0.76 | 0.03 | 0.934 | Zn 67% |
| 123 | 5.67 to 5.81 | 0.74 | 0.01 | 0.933 | Zn 68% |
| 124 | 5.97 to 6.02 | 0.70 | 0.01 | 0.927 | Zn 68% |
| 125 | 6.07 to 6.12 | 0.56 | 0.01 | 0.924 | Zn 70% |
| 126 | 6.59 to 6.63 | 0.79 | 0.01 | 0.912 | Zn 67% |

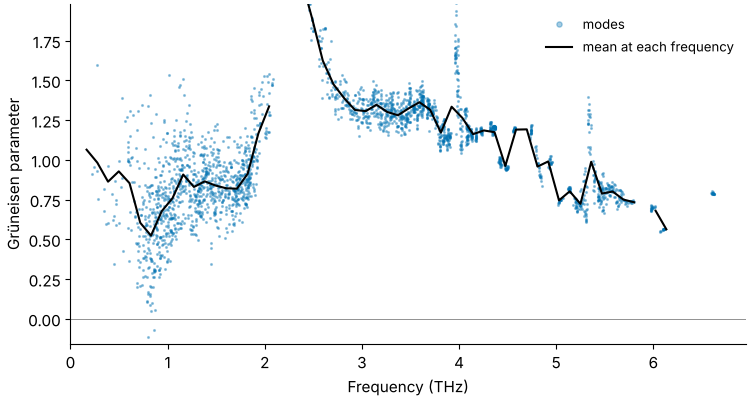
The volume Grüneisen parameters of 2,500 modes of S875 picked at random from the mesh, of which 15 lie outside the plot. A positive one softens as the crystal swells. Modes with a negative one hold 0.2% of the heat capacity at 300 K.

#### Expansion to first order

Warming at a fixed cell builds up a thermal pressure, positive in compression, whose slope with temperature is Σ c·γᵢ/V over the modes, where c is a mode's heat capacity. Letting the cell yield turns that into α = S·Σ c·γ/V. At 300 K, Cv = 2.9325 k per atom and V = 32.505 Å³ per atom, so Cv/V = 1.2456 MPa/K.

| Direction | γ, weighted by heat capacity | Thermal pressure's slope (MPa/K) | α (10⁻⁶/K) |
| --- | --- | --- | --- |
| xx | 1.032 | 1.286 | 22.24 |
| yy | 1.017 | 1.267 | 19.23 |
| zz | 0.987 | 1.229 | 19.93 |
| yz | −0.002 | −0.003 | 3.16 |
| xz | −0.005 | −0.006 | 1.40 |
| xy | −0.001 | −0.002 | −2.65 |

The first three add up to a volume coefficient of 61.4×10⁻⁶/K, and the shears are engineering strains. The tensor's principal values are 17.5, 21.2, 22.7×10⁻⁶/K. Zero-point motion alone swells the static cell by 0.45% in volume. The heat capacity at constant pressure adds T·V·α·C·α, which is 0.0547 k per atom at 300 K.

| T (K) | γ = αBV/Cv | α along a (10⁻⁶/K) | along b | along c | α volume | Volume over the static one (%) | Cp (J/(K mol of atoms)) |
| --- | --- | --- | --- | --- | --- | --- | --- |
| 30 | 0.878 | 8.34 | 4.40 | 6.96 | 19.63 | 0.474 | 8.982 |
| 40 | 0.931 | 11.15 | 6.88 | 9.60 | 27.53 | 0.498 | 11.889 |
| 50 | 0.962 | 13.45 | 9.14 | 11.83 | 34.29 | 0.529 | 14.332 |
| 75 | 0.994 | 17.21 | 13.14 | 15.53 | 45.74 | 0.630 | 18.533 |
| 100 | 1.004 | 19.20 | 15.33 | 17.48 | 51.89 | 0.753 | 20.868 |
| 125 | 1.007 | 20.31 | 16.58 | 18.57 | 55.36 | 0.887 | 22.222 |
| 150 | 1.009 | 20.98 | 17.33 | 19.22 | 57.45 | 1.029 | 23.061 |
| 200 | 1.010 | 21.70 | 18.14 | 19.91 | 59.69 | 1.322 | 24.008 |
| 250 | 1.011 | 22.05 | 18.54 | 20.25 | 60.79 | 1.624 | 24.516 |
| 300 | 1.011 | 22.24 | 18.76 | 20.44 | 61.40 | 1.929 | 24.837 |
| 350 | 1.011 | 22.36 | 18.90 | 20.55 | 61.78 | 2.237 | 25.065 |
| 400 | 1.011 | 22.44 | 18.99 | 20.63 | 62.02 | 2.547 | 25.242 |
| 450 | 1.011 | 22.50 | 19.05 | 20.68 | 62.19 | 2.857 | 25.389 |
| 500 | 1.011 | 22.53 | 19.09 | 20.72 | 62.32 | 3.169 | 25.517 |
| 600 | 1.012 | 22.59 | 19.15 | 20.77 | 62.48 | 3.793 | 25.740 |
| 700 | 1.012 | 22.62 | 19.19 | 20.80 | 62.57 | 4.418 | 25.938 |
| 800 | 1.012 | 22.64 | 19.21 | 20.82 | 62.64 | 5.044 | 26.123 |

Under 30 K the mesh is too coarse for the few modes that count. By 900 K the strain from warming has passed 1.7% in the mean or 3% in one direction, and a theory of first order gives no value.

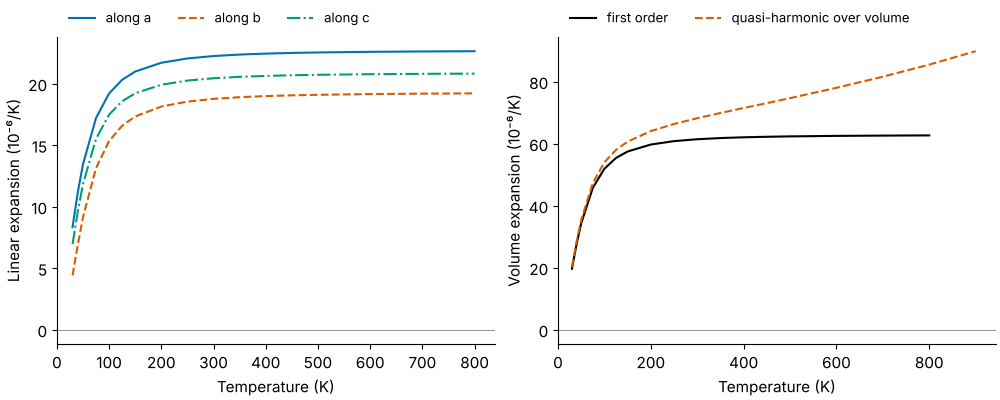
The coefficients of thermal expansion of S875, along the conventional cell's axes to first order (left) and of its volume (right). The first-order curves end before the strain from warming passes 1.7% in the mean or 3% in one direction. The quasi-harmonic curve ends where its least free energy leaves the volumes in the fit, or at 1,000 K.

#### The quasi-harmonic approximation over volume

At each of these volumes the cell's shape and the atoms were relaxed in the static potential, and the phonons were calculated again. Energies are in meV per atom, the static one being measured from the static minimum.

| Change (%) | Volume (Å³/atom) | Static energy | Static pressure (GPa) | Lowest mode (THz) | Mean (THz) | Phonons' free energy at 0 K | 300 K | 600 K | 900 K | In the fit |
| --- | --- | --- | --- | --- | --- | --- | --- | --- | --- | --- |
| −3.5 | 31.367 | 2.79 | 0.823 | 0.10 | 2.983 | 18.51 | −71.31 | −251.58 | −472.10 | yes |
| −2.0 | 31.855 | 0.88 | 0.443 | 0.10 | 2.933 | 18.20 | −72.53 | −253.96 | −475.66 | yes |
| −1.0 | 32.180 | 0.21 | 0.213 | 0.10 | 2.901 | 18.00 | −73.34 | −255.55 | −478.04 | yes |
| 0.0 | 32.505 | 0.00 | 0.000 | 0.09 | 2.871 | 17.81 | −74.15 | −257.13 | −480.40 | yes |
| 1.0 | 32.830 | 0.20 | −0.197 | 0.09 | 2.841 | 17.62 | −74.95 | −258.72 | −482.77 | yes |
| 2.0 | 33.155 | 0.79 | −0.379 | 0.09 | 2.812 | 17.44 | −75.75 | −260.29 | −485.12 | yes |
| 3.5 | 33.643 | 2.33 | −0.625 | 0.09 | 2.771 | 17.19 | −76.92 | −262.60 | −488.58 | yes |
| 5.0 | 34.130 | 4.56 | −0.839 | 0.09 | 2.732 | 16.95 | −78.08 | −264.87 | −491.97 | yes |
| 7.0 | 34.781 | 8.48 | −1.088 | 0.06 | 2.684 | 16.65 | −79.55 | −267.77 | −496.32 | yes |
| 9.5 | 35.593 | 14.69 | −1.347 | 0.05 | 2.622 | 16.27 | −81.82 | −272.27 | −503.04 | no |

Modes that are imaginary or under 0.1 THz are left out of the sums, and take their entropy with them. So the fit uses the longest run of volumes round the static one in which a real lowest mode keeps a third of its frequency, the share that is left out changes by under 0.05%, the cell relaxed, and the results lie on smooth curves.

The static energy is fitted by a third-order Birch–Murnaghan curve, which gives the calculated pressures within 0.01 GPa, and the phonons' free energy by a parabola, which misses it at 300 K by at most 0.016 meV per atom. Their sum F is least at the equilibrium volume. There B = V·∂²F/∂V², α = (∂s/∂V)/B with s the entropy, and Cp = Cv + T·V·B·α².

| T (K) | Volume (Å³/atom) | B (GPa) | α volume (10⁻⁶/K) | The same to first order | Cp (J/(K mol of atoms)) |
| --- | --- | --- | --- | --- | --- |
| 0 | 32.6508 | 20.2 | 0.0 | 0.0 | 0.000 |
| 50 | 32.6772 | 20.0 | 35.3 | 34.3 | 14.398 |
| 75 | 32.7114 | 19.8 | 47.3 | 45.7 | 18.598 |
| 100 | 32.7532 | 19.6 | 54.0 | 51.9 | 20.927 |
| 125 | 32.7993 | 19.5 | 58.0 | 55.4 | 22.276 |
| 150 | 32.8479 | 19.3 | 60.6 | 57.4 | 23.113 |
| 200 | 32.9511 | 18.9 | 64.0 | 59.7 | 24.060 |
| 250 | 33.0586 | 18.5 | 66.3 | 60.8 | 24.575 |
| 300 | 33.1696 | 18.1 | 68.2 | 61.4 | 24.908 |
| 350 | 33.2848 | 17.7 | 69.9 | 61.8 | 25.153 |
| 400 | 33.4025 | 17.3 | 71.5 | 62.0 | 25.351 |
| 450 | 33.5228 | 16.9 | 73.0 | 62.2 | 25.524 |
| 500 | 33.6474 | 16.5 | 74.7 | 62.3 | 25.683 |
| 600 | 33.9051 | 15.7 | 78.0 | 62.5 | 25.982 |
| 700 | 34.1764 | 14.9 | 81.6 | 62.6 | 26.278 |
| 800 | 34.4623 | 14.2 | 85.5 | 62.6 | 26.585 |
| 900 | 34.7660 | 13.4 | 89.8 | none | 26.914 |

By 1000 K the least free energy has left the volumes in the fit, and no value is given.

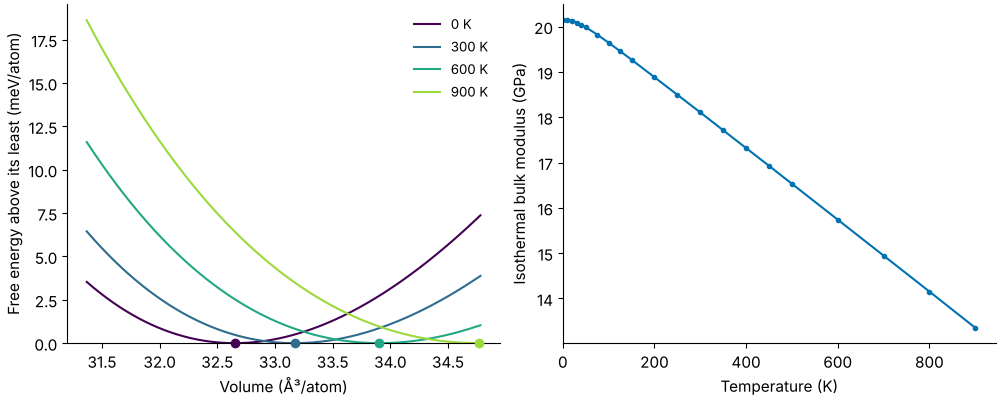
The fitted quasi-harmonic free energy of S875 against volume, each curve measured from its own lowest value, with a dot on each minimum that lies inside the range (left). The bulk modulus is the curvature at the minimum (right).

#### Error bars

The first-order calculation was repeated with a supercell of 126 atoms, a mesh of 6×6×4 and strains of ±1.0%. Its lowest mode is 0.11 THz. At 300 K the two runs give the following.

| Run | α along a (10⁻⁶/K) | along b | along c | α volume | γ = αBV/Cv | Static B (GPa) | Cp (J/(K mol of atoms)) | Entropy (J/(K mol of atoms)) |
| --- | --- | --- | --- | --- | --- | --- | --- | --- |
| Main | 22.24 | 18.76 | 20.44 | 61.40 | 1.01 | 20.51 | 24.84 | 49.36 |
| Repeated | 21.56 | 18.85 | 21.01 | 61.72 | 1.02 | 20.51 | 24.84 | 49.41 |

The fit over volume was repeated without an outer volume.

| Fit | B (GPa) | α volume (10⁻⁶/K) |
| --- | --- | --- |
| All volumes | 18.11 | 68.17 |
| Without the smallest | 18.20 | 68.00 |
| Without the largest | 18.02 | 68.93 |

| Value | Source | Arithmetic | Change |
| --- | --- | --- | --- |
| Volume expansion, first order (10⁻⁶/K) | supercell, mesh and strain | 61.72 − 61.40 | 0.32 |
| Volume expansion, first order (10⁻⁶/K) | the two theories | 68.17 − 61.40 | 6.77 |
| Volume expansion, quasi-harmonic over volume (10⁻⁶/K) | the two theories | 61.40 − 68.17 | −6.77 |
| Volume expansion, quasi-harmonic over volume (10⁻⁶/K) | the fit's range | 68.93 − 68.17 | 0.76 |
| Grüneisen parameter, αBV/Cv | supercell, mesh and strain | 1.02 − 1.01 | 0.01 |
| Grüneisen parameter, αBV/Cv | the two theories | 6.77 × 0.0165, which is BV/Cv in 10⁶ K | 0.11 |
| Cp (J/(K mol of atoms)) | supercell, mesh and strain | 24.84 − 24.84 | 0.00 |
| Cp (J/(K mol of atoms)) | the expansion's bar | 2 × 6.78/61.40 × 0.45, which is Cp − Cv | 0.10 |
| Vibrational entropy (J/(K mol of atoms)) | supercell, mesh and strain | 49.41 − 49.36 | 0.05 |
| Static bulk modulus (GPa) | supercell, mesh and strain | 20.51 − 20.51 | 0.00 |
| Bulk modulus, quasi-harmonic over volume (GPa) | the fit's range | 18.20 − 18.11 | 0.09 |

A value's bar is the root of the sum of the squares of its changes, and at least one in the last place that is printed.

### The polymorph's values

| At 300 K | Value | Error bar | The bar covers |
| --- | --- | --- | --- |
| Volume expansion, first order (10⁻⁶/K) | 61.4 | ±6.8 | supercell, mesh and strain; the two theories |
| Volume expansion, quasi-harmonic over volume (10⁻⁶/K) | 68.2 | ±6.8 | the two theories; the fit's range |
| Grüneisen parameter, αBV/Cv | 1.01 | ±0.11 | supercell, mesh and strain; the two theories |
| Cp (J/(K mol of atoms)) | 24.84 | ±0.10 | supercell, mesh and strain; the expansion's bar |
| Vibrational entropy (J/(K mol of atoms)) | 49.36 | ±0.05 | supercell, mesh and strain |
| Static bulk modulus (GPa) | 20.5 | ±0.1 | supercell, mesh and strain |
| Bulk modulus, quasi-harmonic over volume (GPa) | 18.1 | ±0.1 | the fit's range |
| Cp (J/(g K)) | 0.238 | ±0.001 | supercell, mesh and strain; the expansion's bar |
| Debye temperature of the hot limit, from the mean square frequency (K) | 204 | not calculated | nothing |

The linear expansion of S875 at 300 K, to first order and in 10⁻⁶/K, is:

| Run | Along a | Along b | Along c | Least principal value | Middle | Greatest |
| --- | --- | --- | --- | --- | --- | --- |
| Main | 22.2 | 18.8 | 20.4 | 17.5 | 21.2 | 22.7 |
| Repeated with other settings | 21.6 | 18.9 | 21.0 | 17.6 | 21.4 | 22.7 |

As a test, six supercells were drawn from the harmonic phonons' own distribution of displacements, with zero-point motion. This is the rms force that the harmonic constants miss in them, as a share of the whole, at the first of 100, 300 and 600 K where it passes 40%. A large share need not shift an element's mean frequency much.

| T (K) | All atoms of S875 | Na | Cu | Zn | Ag | I |
| --- | --- | --- | --- | --- | --- | --- |
| 300 | 41% | 39% | 57% | 32% | 48% | 38% |

No bar covers anharmonicity beyond the quasi-harmonic level or the functional's error. In S875 41% of the rms force at 300 K isn't harmonic, so its values at that temperature and above are rough. No separate long-range electric term is added to the phonons, so the splitting of longitudinal from transverse optical modes is missing at Γ and rough near it. Values above room temperature assume that the phase survives.

## Powder patterns and thermal motion of polymorph S875

DFT here is VASP in r²SCAN+rVV10.

The phonons here are calculated in the learned interatomic potential that was used for the structure search.

A powder pattern is how a laboratory would recognise the phase. The lines' places follow from the cell by Bragg's law, λ = 2d sin θ, and their strengths from the structure factor F = Σ f·exp(−2π² g·U·g)·exp(2πi g·r), summed over the atoms. Here g is the reciprocal vector of length 1/d, r an atom's place, U its tensor of mean square displacements, and f its scattering strength. For X-rays f starts at the atomic number and falls with sin θ/λ, and for neutrons it's a fixed length, which doesn't grow with the atomic number. Both come from standard tables for neutral, natural atoms. The wavelength is set to λ = 1.5406 Å (copper Kα₁) throughout.

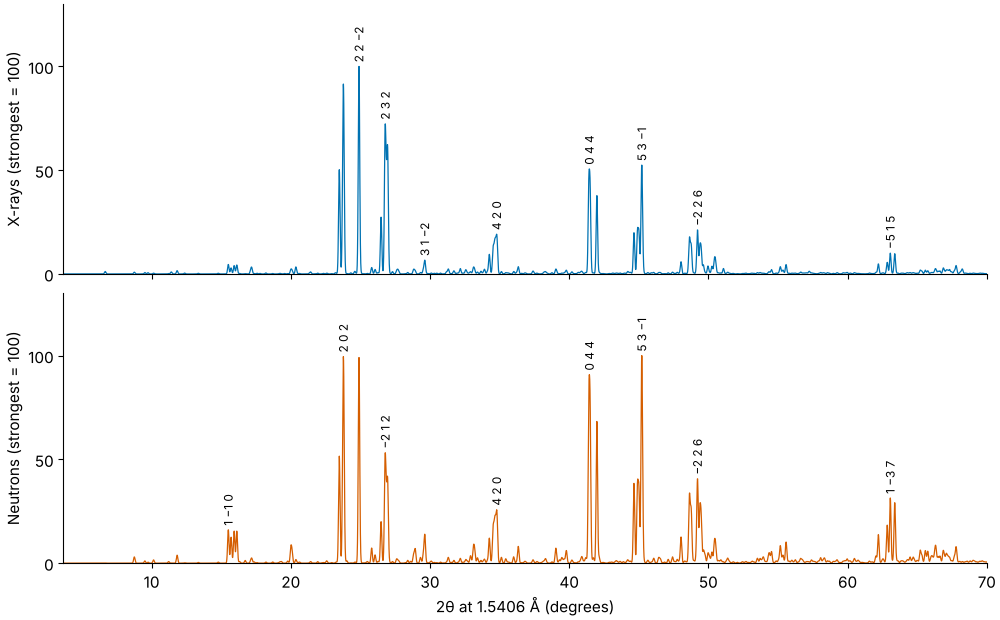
The calculated powder pattern of S875, for X-rays (top) and neutrons (bottom). Lines are given a full width of 0.12°, and some strong peaks are labelled, in the conventional cell of S875, by the reflection that adds the most at their top.

### Polymorph S875

DFT's static cell, in P1, has a = 10.244, b = 11.271 and c = 13.338 Å, with α = 81.1°, β = 88.1° and γ = 64.3°. The thermal strain comes from the learned potential's phonons in twelve strained cells. To first order it is the elastic compliance times Σ E·γ/V, where E is a mode's energy with its zero-point part, γ its Grüneisen tensor and V the volume. At 300 K that gives 0.70%, 0.59% and 0.64% along a, b and c. The cell then has a = 10.315, b = 11.338 and c = 13.423 Å, with α = 81.0°, β = 88.1° and γ = 64.3°, which is 1.9% larger in volume. The fractional coordinates are left as DFT's.

#### Thermal motion

An atom of mass m has U = Σ E·e·e*/(m·ω²), averaged over the mesh's wave vectors and summed over the branches, where E is a mode's energy with its zero-point part and e the atom's part of its eigenvector. These come from the learned potential's harmonic phonons, on a mesh of 8×8×6. A finite mesh misses a little of the longest waves' motion. At 300 K the distinct sites have the following, in Å², with B = 8π²U for the mean.

| Element and Wyckoff letter | x | y | z | Least U | Middle | Greatest | Mean U | B |
| --- | --- | --- | --- | --- | --- | --- | --- | --- |
| Na a | 0.8027 | 0.2608 | 0.1988 | 0.0235 | 0.0339 | 0.0584 | 0.0386 | 3.05 |
| Cu a | 0.8839 | 0.5439 | 0.4428 | 0.0308 | 0.0340 | 0.0358 | 0.0336 | 2.65 |
| Cu a | 0.7768 | 0.5939 | 0.8925 | 0.0312 | 0.0332 | 0.0374 | 0.0339 | 2.68 |
| Cu a | 0.0137 | 0.6073 | 0.1290 | 0.0305 | 0.0329 | 0.0340 | 0.0325 | 2.56 |
| Cu a | 0.5579 | 0.2073 | 0.7755 | 0.0318 | 0.0332 | 0.0400 | 0.0350 | 2.76 |
| Cu a | 0.2071 | 0.8722 | 0.1040 | 0.0289 | 0.0335 | 0.0387 | 0.0337 | 2.66 |
| Cu a | 0.1184 | 0.9221 | 0.5695 | 0.0294 | 0.0329 | 0.0521 | 0.0381 | 3.01 |
| Zn a | 0.9574 | 0.8852 | 0.8614 | 0.0221 | 0.0233 | 0.0249 | 0.0235 | 1.85 |
| Zn a | 0.5295 | 0.5944 | 0.6424 | 0.0222 | 0.0232 | 0.0250 | 0.0235 | 1.85 |
| Zn a | 0.6214 | 0.5754 | 0.1820 | 0.0201 | 0.0251 | 0.0283 | 0.0245 | 1.93 |
| Zn a | 0.1852 | 0.2676 | 0.9691 | 0.0218 | 0.0235 | 0.0267 | 0.0240 | 1.90 |
| Zn a | 0.2904 | 0.2119 | 0.5282 | 0.0229 | 0.0247 | 0.0255 | 0.0244 | 1.92 |
| Zn a | 0.8618 | 0.9141 | 0.3027 | 0.0219 | 0.0230 | 0.0262 | 0.0237 | 1.87 |
| Ag a | 0.3513 | 0.9336 | 0.8063 | 0.0331 | 0.0403 | 0.0413 | 0.0382 | 3.02 |
| Ag a | 0.1376 | 0.5407 | 0.6992 | 0.0362 | 0.0381 | 0.0444 | 0.0395 | 3.12 |
| Ag a | 0.4437 | 0.2611 | 0.2198 | 0.0375 | 0.0405 | 0.0492 | 0.0424 | 3.35 |
| Ag a | 0.6905 | 0.2555 | 0.4749 | 0.0333 | 0.0400 | 0.0482 | 0.0405 | 3.20 |
| Ag a | 0.4663 | 0.8732 | 0.3674 | 0.0372 | 0.0395 | 0.0456 | 0.0408 | 3.22 |
| I a | 0.4693 | 0.8272 | 0.1642 | 0.0185 | 0.0233 | 0.0296 | 0.0238 | 1.88 |
| I a | 0.2264 | 0.7897 | 0.9315 | 0.0200 | 0.0226 | 0.0258 | 0.0228 | 1.80 |
| I a | 0.8311 | 0.7574 | 0.9812 | 0.0181 | 0.0217 | 0.0260 | 0.0219 | 1.73 |
| I a | 0.6425 | 0.4828 | 0.0129 | 0.0188 | 0.0241 | 0.0356 | 0.0262 | 2.07 |
| I a | 0.6089 | 0.7439 | 0.7327 | 0.0198 | 0.0227 | 0.0257 | 0.0228 | 1.80 |
| I a | 0.9966 | 0.4088 | 0.8202 | 0.0210 | 0.0245 | 0.0262 | 0.0239 | 1.89 |
| I a | 0.4220 | 0.4643 | 0.7716 | 0.0188 | 0.0244 | 0.0291 | 0.0241 | 1.90 |
| I a | 0.7685 | 0.4238 | 0.5710 | 0.0193 | 0.0226 | 0.0273 | 0.0230 | 1.82 |
| I a | 0.1526 | 0.4729 | 0.4999 | 0.0198 | 0.0228 | 0.0276 | 0.0234 | 1.85 |
| I a | 0.8901 | 0.4884 | 0.2580 | 0.0182 | 0.0209 | 0.0278 | 0.0223 | 1.76 |
| I a | 0.5060 | 0.4439 | 0.3115 | 0.0199 | 0.0287 | 0.0293 | 0.0259 | 2.05 |
| I a | 0.2880 | 0.1504 | 0.3476 | 0.0216 | 0.0260 | 0.0315 | 0.0264 | 2.08 |
| I a | 0.2449 | 0.4311 | 0.0583 | 0.0195 | 0.0258 | 0.0271 | 0.0241 | 1.90 |
| I a | 0.6904 | 0.0633 | 0.1494 | 0.0211 | 0.0283 | 0.0365 | 0.0286 | 2.26 |
| I a | 0.0794 | 0.1294 | 0.0908 | 0.0195 | 0.0222 | 0.0572 | 0.0330 | 2.60 |
| I a | 0.4305 | 0.0975 | 0.9063 | 0.0189 | 0.0223 | 0.0282 | 0.0231 | 1.83 |
| I a | 0.8161 | 0.1395 | 0.8446 | 0.0205 | 0.0229 | 0.0393 | 0.0276 | 2.18 |
| I a | 0.5542 | 0.1268 | 0.6027 | 0.0210 | 0.0239 | 0.0290 | 0.0246 | 1.94 |
| I a | 0.1499 | 0.1026 | 0.6469 | 0.0194 | 0.0247 | 0.0277 | 0.0239 | 1.89 |
| I a | 0.9693 | 0.8197 | 0.6785 | 0.0199 | 0.0225 | 0.0280 | 0.0234 | 1.85 |
| I a | 0.9447 | 0.0616 | 0.4002 | 0.0188 | 0.0226 | 0.0287 | 0.0234 | 1.85 |
| I a | 0.3346 | 0.7382 | 0.4958 | 0.0206 | 0.0243 | 0.0271 | 0.0240 | 1.90 |
| I a | 0.7493 | 0.7994 | 0.4405 | 0.0194 | 0.0245 | 0.0286 | 0.0242 | 1.91 |
| I a | 0.1000 | 0.7420 | 0.2320 | 0.0187 | 0.0199 | 0.0243 | 0.0210 | 1.65 |

| T (K) | Mean U of Na | Mean U of Cu | Mean U of Zn | Mean U of Ag | Mean U of I |
| --- | --- | --- | --- | --- | --- |
| 0 | 0.0063 | 0.0038 | 0.0028 | 0.0032 | 0.0022 |
| 100 | 0.0143 | 0.0120 | 0.0085 | 0.0138 | 0.0084 |
| 200 | 0.0262 | 0.0232 | 0.0161 | 0.0270 | 0.0164 |
| 300 | 0.0386 | 0.0345 | 0.0239 | 0.0403 | 0.0245 |
| 400 | 0.0512 | 0.0458 | 0.0318 | 0.0536 | 0.0326 |
| 600 | 0.0764 | 0.0686 | 0.0475 | 0.0804 | 0.0488 |
| 900 | 0.1143 | 0.1028 | 0.0712 | 0.1205 | 0.0732 |

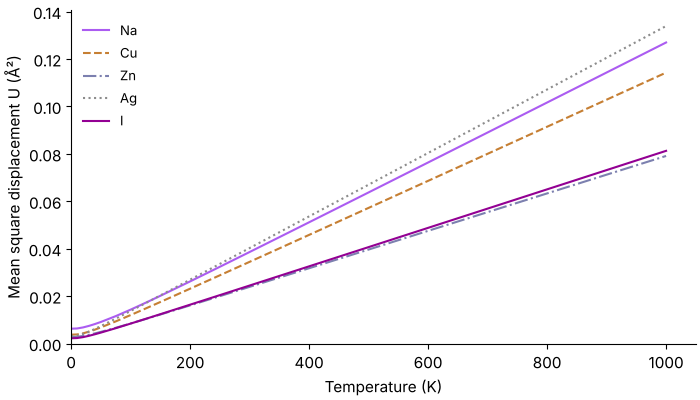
The harmonic mean square displacement along one direction in S875, averaged over directions and over each element's atoms. What remains at 0 K is zero-point motion.

#### The strongest X-ray line, worked through

For 2 2 −2, d = 3.5732 Å, so 2θ = 24.90° and sin θ/λ = 0.1399 per Å. Each element's sum is over its atoms in the calculated cell of 42, and holds their phases and thermal factors.

| Element | f (electrons) | Sum, real part | Imaginary part |
| --- | --- | --- | --- |
| Na | 9.16 | −0.123 | −0.944 |
| Cu | 25.72 | 5.534 | −1.287 |
| Zn | 26.49 | 5.591 | −1.096 |
| Ag | 41.75 | 4.527 | −1.334 |
| I | 46.40 | 4.452 | 22.269 |

Adding f times each sum gives |F| = 1136.5 electrons. The line's strength is |F|² times the number of equivalent reflections, 2, times the Lorentz and polarisation factor (1 + cos²2θ)/(sin²θ·cos θ) = 40.2. Neutrons have the same form without the factor 1 + cos²2θ.

#### Lines

From 2θ = 3.1° to 70°, 178 distinct reflections reach 1% of the strongest for X-rays or for neutrons. These are the 150 strongest. Reflections that overlap are listed apart.

| h k l | d (Å) | 2θ (°) | Equivalents | X-ray F (electrons) | X-ray strength (strongest = 100) | Neutron F (fm) | Neutron strength (strongest = 100) |
| --- | --- | --- | --- | --- | --- | --- | --- |
| 0 1 0 | 10.0880 | 8.76 | 2 | 36.0 | 0.9 | 9.6 | 3.0 |
| 0 1 1 | 8.7152 | 10.14 | 2 | 27.8 | 0.4 | 8.0 | 1.6 |
| 1 0 1 | 7.4702 | 11.84 | 2 | 56.0 | 1.1 | 12.3 | 2.8 |
| 1 −1 0 | 5.7082 | 15.51 | 2 | 149.1 | 4.6 | 39.0 | 16.2 |
| 1 1 2 | 5.6361 | 15.71 | 2 | 120.2 | 2.9 | 34.8 | 12.6 |
| 1 2 0 | 5.5587 | 15.93 | 2 | 143.8 | 4.0 | 39.2 | 15.6 |
| 1 0 −2 | 5.4940 | 16.12 | 2 | 148.8 | 4.2 | 39.4 | 15.4 |
| 0 1 −2 | 5.1755 | 17.12 | 2 | 100.8 | 1.7 | 10.7 | 1.0 |
| 2 1 0 | 5.1523 | 17.20 | 2 | 125.5 | 2.6 | 15.7 | 2.1 |
| 2 0 −1 | 4.4357 | 20.00 | 2 | 61.3 | 0.5 | 17.7 | 2.0 |
| 2 2 1 | 4.4347 | 20.01 | 2 | 110.4 | 1.5 | 28.5 | 5.3 |
| 0 0 3 | 4.4161 | 20.09 | 2 | 111.4 | 1.5 | 28.1 | 5.1 |
| 0 2 2 | 4.3576 | 20.36 | 2 | 169.3 | 3.4 | 16.7 | 1.8 |
| −1 2 1 | 3.7853 | 23.48 | 2 | 757.1 | 50.2 | 104.7 | 52.1 |
| 1 2 3 | 3.7431 | 23.75 | 2 | 781.3 | 52.2 | 109.2 | 55.4 |
| 2 0 2 | 3.7351 | 23.80 | 2 | 781.1 | 51.9 | 112.1 | 58.1 |
| 2 2 −2 | 3.5732 | 24.90 | 2 | 1136.5 | 100.0 | 153.5 | 100.0 |
| 2 −1 1 | 3.4492 | 25.81 | 2 | 202.6 | 2.9 | 43.1 | 7.3 |
| 2 1 3 | 3.4172 | 26.05 | 2 | 174.4 | 2.1 | 32.1 | 4.0 |
| 0 3 0 | 3.3627 | 26.49 | 2 | 634.1 | 27.3 | 72.9 | 20.0 |
| −2 1 2 | 3.3276 | 26.77 | 2 | 689.2 | 31.6 | 81.9 | 24.8 |
| 2 3 2 | 3.3268 | 26.78 | 2 | 690.3 | 31.6 | 77.8 | 22.3 |
| 1 −1 3 | 3.3164 | 26.86 | 2 | 710.0 | 33.3 | 81.1 | 24.1 |
| 0 1 4 | 3.3049 | 26.96 | 2 | 666.0 | 29.0 | 73.4 | 19.6 |
| 3 1 1 | 3.3041 | 26.96 | 2 | 635.5 | 26.4 | 68.7 | 17.2 |
| 1 2 −3 | 3.2290 | 27.60 | 2 | 149.2 | 1.4 | 23.4 | 1.9 |
| 2 0 3 | 3.1400 | 28.40 | 2 | 106.3 | 0.7 | 20.2 | 1.3 |
| 3 0 0 | 3.0956 | 28.82 | 2 | 162.7 | 1.5 | 31.3 | 3.1 |
| 3 2 2 | 3.0836 | 28.93 | 2 | 77.9 | 0.3 | 28.4 | 2.6 |
| 1 0 4 | 3.0822 | 28.95 | 2 | 129.7 | 0.9 | 34.8 | 3.9 |
| 1 3 −2 | 3.0442 | 29.32 | 2 | 104.3 | 0.6 | 29.5 | 2.7 |
| 3 3 0 | 3.0237 | 29.52 | 2 | 183.2 | 1.8 | 35.4 | 3.8 |
| 3 1 −2 | 3.0135 | 29.62 | 2 | 223.9 | 2.7 | 50.2 | 7.7 |
| 1 1 −4 | 3.0119 | 29.64 | 2 | 210.0 | 2.4 | 40.0 | 4.9 |
| 2 −2 0 | 2.8541 | 31.32 | 2 | 216.7 | 2.2 | 30.2 | 2.5 |
| 2 4 0 | 2.7794 | 32.18 | 2 | 238.1 | 2.5 | 29.5 | 2.3 |
| 2 0 −4 | 2.7470 | 32.57 | 2 | 209.4 | 1.9 | 25.1 | 1.6 |
| −1 3 2 | 2.7194 | 32.91 | 2 | 156.2 | 1.0 | 37.7 | 3.6 |
| 1 4 2 | 2.7025 | 33.12 | 2 | 235.9 | 2.3 | 50.3 | 6.3 |
| 1 3 4 | 2.6958 | 33.21 | 2 | 208.9 | 1.8 | 48.6 | 5.8 |
| −1 2 4 | 2.6800 | 33.41 | 2 | 128.4 | 0.7 | 31.4 | 2.4 |
| 1 −3 1 | 2.6609 | 33.66 | 2 | 175.5 | 1.3 | 23.5 | 1.3 |
| 1 1 5 | 2.6177 | 34.23 | 2 | 160.8 | 1.0 | 24.2 | 1.4 |
| 1 4 −1 | 2.6149 | 34.26 | 2 | 469.6 | 8.6 | 69.1 | 11.1 |
| 3 4 1 | 2.5950 | 34.54 | 2 | 545.5 | 11.4 | 82.8 | 15.7 |
| 0 2 −4 | 2.5878 | 34.64 | 2 | 537.7 | 11.0 | 82.7 | 15.6 |
| 3 0 −3 | 2.5821 | 34.71 | 2 | 539.0 | 11.0 | 79.0 | 14.2 |
| 4 2 0 | 2.5762 | 34.80 | 2 | 476.2 | 8.6 | 73.5 | 12.2 |
| 1 0 −5 | 2.5743 | 34.82 | 2 | 466.4 | 8.2 | 69.2 | 10.8 |
| 0 4 1 | 2.5525 | 35.13 | 2 | 169.8 | 1.1 | 35.3 | 2.8 |
| 0 3 −3 | 2.4927 | 36.00 | 2 | 128.0 | 0.6 | 34.9 | 2.6 |
| 4 1 −1 | 2.4707 | 36.33 | 2 | 204.3 | 1.4 | 43.6 | 4.0 |
| 0 1 −5 | 2.4689 | 36.36 | 2 | 183.4 | 1.2 | 38.3 | 3.1 |
| 4 1 2 | 2.3481 | 38.30 | 2 | 176.4 | 1.0 | 32.3 | 2.0 |
| −2 3 1 | 2.3075 | 39.00 | 2 | 100.1 | 0.3 | 27.5 | 1.4 |
| 3 4 −2 | 2.3048 | 39.05 | 2 | 229.3 | 1.5 | 54.1 | 5.3 |
| 3 2 −4 | 2.2909 | 39.30 | 2 | 40.5 | 0.0 | 29.2 | 1.5 |
| 2 −2 3 | 2.2825 | 39.45 | 2 | 99.4 | 0.3 | 32.3 | 1.9 |
| 2 3 5 | 2.2790 | 39.51 | 2 | 81.2 | 0.2 | 27.8 | 1.4 |
| 4 0 1 | 2.2720 | 39.64 | 2 | 85.4 | 0.2 | 29.7 | 1.6 |
| 2 0 5 | 2.2640 | 39.78 | 2 | 125.9 | 0.4 | 35.6 | 2.2 |
| 4 2 3 | 2.2626 | 39.81 | 2 | 185.0 | 1.0 | 45.0 | 3.6 |
| 1 −4 0 | 2.2038 | 40.92 | 2 | 177.5 | 0.8 | 37.8 | 2.4 |
| 0 4 4 | 2.1788 | 41.41 | 2 | 1227.8 | 38.8 | 205.2 | 69.3 |
| 1 5 0 | 2.1775 | 41.43 | 2 | 179.6 | 0.8 | 35.2 | 2.0 |
| 3 4 4 | 2.1754 | 41.48 | 2 | 135.2 | 0.5 | 28.3 | 1.3 |
| 3 −2 1 | 2.1741 | 41.50 | 2 | 1195.4 | 36.6 | 200.2 | 65.7 |
| 3 5 2 | 2.1619 | 41.75 | 2 | 132.0 | 0.4 | 38.3 | 2.4 |
| −3 1 4 | 2.1507 | 41.97 | 2 | 133.2 | 0.4 | 35.2 | 2.0 |
| 3 2 5 | 2.1501 | 41.99 | 2 | 1219.7 | 37.2 | 204.0 | 66.8 |
| −1 1 6 | 2.1423 | 42.15 | 2 | 171.5 | 0.7 | 43.0 | 2.9 |
| 1 −2 5 | 2.0473 | 44.20 | 2 | 217.4 | 1.1 | 31.1 | 1.4 |
| 2 5 −2 | 2.0277 | 44.65 | 2 | 951.0 | 19.7 | 163.4 | 38.5 |
| 4 5 0 | 2.0170 | 44.90 | 2 | 939.4 | 19.0 | 156.4 | 34.9 |
| 1 3 −5 | 2.0125 | 45.01 | 2 | 935.1 | 18.7 | 153.2 | 33.4 |
| 4 1 −4 | 2.0047 | 45.19 | 2 | 955.4 | 19.3 | 159.7 | 36.0 |
| 5 3 −1 | 2.0043 | 45.20 | 2 | 946.1 | 18.9 | 161.9 | 37.0 |
| 2 1 −6 | 2.0024 | 45.25 | 2 | 968.8 | 19.8 | 166.2 | 38.9 |
| 1 4 −4 | 1.9683 | 46.08 | 2 | 164.6 | 0.5 | 37.8 | 2.0 |
| 0 5 −1 | 1.9494 | 46.55 | 2 | 161.9 | 0.5 | 35.3 | 1.7 |
| 0 1 7 | 1.9157 | 47.42 | 2 | 172.8 | 0.6 | 41.7 | 2.3 |
| 3 −3 0 | 1.9027 | 47.76 | 2 | 190.0 | 0.7 | 33.4 | 1.4 |
| −2 4 2 | 1.8926 | 48.03 | 2 | 561.4 | 5.8 | 99.6 | 12.6 |
| 2 4 6 | 1.8716 | 48.61 | 2 | 546.6 | 5.4 | 95.0 | 11.2 |
| 2 6 2 | 1.8702 | 48.65 | 2 | 802.7 | 11.5 | 130.9 | 21.3 |
| 4 0 4 | 1.8675 | 48.72 | 2 | 519.3 | 4.8 | 85.2 | 9.0 |
| 1 −4 3 | 1.8655 | 48.78 | 2 | 765.7 | 10.4 | 124.5 | 19.2 |
| 3 6 0 | 1.8529 | 49.13 | 2 | 104.1 | 0.2 | 33.4 | 1.4 |
| −2 2 6 | 1.8504 | 49.20 | 2 | 806.6 | 11.4 | 133.2 | 21.7 |
| 5 0 −1 | 1.8492 | 49.24 | 2 | 793.5 | 11.0 | 132.0 | 21.3 |
| 5 4 3 | 1.8439 | 49.39 | 2 | 814.9 | 11.5 | 134.0 | 21.8 |
| 2 −4 1 | 1.8438 | 49.39 | 2 | 140.7 | 0.3 | 40.3 | 2.0 |
| 1 0 7 | 1.8406 | 49.48 | 2 | 790.0 | 10.8 | 128.6 | 20.0 |
| −1 5 1 | 1.8353 | 49.63 | 2 | 488.1 | 4.1 | 63.9 | 4.9 |
| 3 0 −6 | 1.8313 | 49.75 | 2 | 136.0 | 0.3 | 38.6 | 1.8 |
| 4 −1 3 | 1.8309 | 49.76 | 2 | 109.3 | 0.2 | 36.7 | 1.6 |
| −3 3 3 | 1.8238 | 49.97 | 2 | 465.2 | 3.6 | 59.1 | 4.2 |
| 4 1 5 | 1.8213 | 50.04 | 2 | 122.3 | 0.3 | 36.9 | 1.6 |
| 4 4 5 | 1.8189 | 50.11 | 2 | 119.5 | 0.2 | 34.4 | 1.4 |
| 3 5 5 | 1.8141 | 50.25 | 2 | 447.0 | 3.3 | 59.1 | 4.1 |
| 3 −1 5 | 1.8089 | 50.41 | 2 | 452.1 | 3.4 | 63.1 | 4.7 |
| 1 3 7 | 1.8070 | 50.47 | 2 | 523.1 | 4.5 | 74.0 | 6.4 |
| 5 1 3 | 1.8049 | 50.53 | 2 | 459.9 | 3.5 | 65.2 | 5.0 |
| 4 4 −4 | 1.7866 | 51.08 | 2 | 398.2 | 2.5 | 18.2 | 0.4 |
| 3 5 −4 | 1.7105 | 53.53 | 2 | 154.6 | 0.3 | 40.7 | 1.8 |
| 5 5 −2 | 1.7052 | 53.71 | 2 | 208.0 | 0.6 | 44.9 | 2.1 |
| 1 6 4 | 1.6981 | 53.95 | 2 | 134.7 | 0.3 | 39.2 | 1.6 |
| 0 2 −7 | 1.6867 | 54.35 | 2 | 171.1 | 0.4 | 45.3 | 2.1 |
| 6 2 −1 | 1.6851 | 54.40 | 2 | 150.8 | 0.3 | 41.6 | 1.8 |
| 0 6 0 | 1.6813 | 54.54 | 2 | 383.4 | 2.0 | 71.9 | 5.3 |
| −4 2 4 | 1.6638 | 55.16 | 2 | 348.3 | 1.6 | 63.3 | 4.1 |
| 4 6 4 | 1.6634 | 55.17 | 2 | 361.5 | 1.8 | 63.8 | 4.1 |
| 2 −2 6 | 1.6582 | 55.36 | 2 | 330.5 | 1.5 | 55.3 | 3.1 |
| 0 2 8 | 1.6525 | 55.57 | 2 | 403.1 | 2.2 | 69.3 | 4.8 |
| 6 2 2 | 1.6521 | 55.58 | 2 | 396.4 | 2.1 | 66.7 | 4.5 |
| 2 −3 5 | 1.6341 | 56.25 | 2 | 157.3 | 0.3 | 37.9 | 1.4 |
| −2 5 3 | 1.5874 | 58.06 | 2 | 210.4 | 0.5 | 47.1 | 2.1 |
| 6 3 −3 | 1.5807 | 58.33 | 2 | 142.6 | 0.2 | 39.2 | 1.4 |
| −3 3 6 | 1.5293 | 60.49 | 2 | 186.3 | 0.4 | 45.5 | 1.8 |
| 0 6 −3 | 1.4949 | 62.03 | 2 | 200.8 | 0.4 | 52.1 | 2.3 |
| 1 7 −1 | 1.4911 | 62.21 | 2 | 675.5 | 4.7 | 126.7 | 13.5 |
| 6 6 3 | 1.4782 | 62.81 | 2 | 179.4 | 0.3 | 47.7 | 1.9 |
| 5 7 3 | 1.4774 | 62.85 | 2 | 706.7 | 5.0 | 137.8 | 15.7 |
| 1 −3 7 | 1.4729 | 63.06 | 2 | 699.4 | 4.9 | 137.6 | 15.6 |
| −5 1 5 | 1.4728 | 63.07 | 2 | 706.1 | 5.0 | 137.7 | 15.7 |
| 7 3 1 | 1.4665 | 63.37 | 2 | 691.4 | 4.7 | 133.8 | 14.7 |
| −1 1 9 | 1.4660 | 63.40 | 2 | 729.8 | 5.2 | 137.0 | 15.4 |
| −4 3 5 | 1.4438 | 64.49 | 2 | 212.0 | 0.4 | 50.0 | 2.0 |
| −1 6 5 | 1.4293 | 65.22 | 2 | 387.5 | 1.4 | 74.2 | 4.3 |
| 4 −4 0 | 1.4270 | 65.34 | 2 | 364.2 | 1.2 | 67.3 | 3.6 |
| 1 6 7 | 1.4224 | 65.58 | 2 | 426.1 | 1.7 | 84.2 | 5.5 |
| 5 −2 3 | 1.4189 | 65.76 | 2 | 398.2 | 1.4 | 82.4 | 5.3 |
| 3 8 2 | 1.4148 | 65.98 | 2 | 195.1 | 0.3 | 52.3 | 2.1 |
| 5 6 −4 | 1.4131 | 66.06 | 2 | 238.1 | 0.5 | 56.3 | 2.4 |
| 6 7 1 | 1.4106 | 66.20 | 2 | 166.1 | 0.2 | 41.5 | 1.3 |
| 4 4 8 | 1.4090 | 66.28 | 2 | 412.8 | 1.5 | 77.9 | 4.7 |
| 5 2 7 | 1.4077 | 66.35 | 2 | 400.6 | 1.4 | 81.6 | 5.1 |
| 0 7 4 | 1.4049 | 66.50 | 2 | 336.6 | 1.0 | 54.2 | 2.3 |
| 3 −5 1 | 1.4025 | 66.63 | 2 | 322.9 | 0.9 | 53.8 | 2.2 |
| −2 5 6 | 1.3981 | 66.86 | 2 | 377.3 | 1.3 | 62.2 | 2.9 |
| 2 7 6 | 1.3979 | 66.87 | 2 | 384.8 | 1.3 | 54.4 | 2.2 |
| −5 3 1 | 1.3964 | 66.96 | 2 | 344.3 | 1.0 | 58.1 | 2.6 |
| 4 6 7 | 1.3941 | 67.08 | 2 | 187.4 | 0.3 | 46.1 | 1.6 |
| 4 −3 4 | 1.3939 | 67.09 | 2 | 375.2 | 1.2 | 55.0 | 2.3 |
| 0 5 8 | 1.3922 | 67.19 | 2 | 393.2 | 1.3 | 56.1 | 2.4 |
| 6 −1 2 | 1.3896 | 67.33 | 2 | 337.5 | 1.0 | 46.7 | 1.6 |
| 5 5 7 | 1.3835 | 67.66 | 2 | 372.2 | 1.2 | 54.0 | 2.2 |
| 4 1 8 | 1.3813 | 67.79 | 2 | 408.2 | 1.4 | 61.8 | 2.8 |
| 3 3 9 | 1.3813 | 67.79 | 2 | 387.1 | 1.3 | 56.9 | 2.4 |
| 6 3 6 | 1.3811 | 67.80 | 2 | 344.5 | 1.0 | 47.5 | 1.7 |

### Limits

As a test, six supercells were drawn from the harmonic phonons' own distribution of displacements, with zero-point motion. This is the rms force that the harmonic constants miss in them, as a share of the whole, at the first of 100, 300 and 600 K where it passes 40%. A large share need not shift an element's mean frequency much.

| T (K) | All atoms of S875 | Na | Cu | Zn | Ag | I |
| --- | --- | --- | --- | --- | --- | --- |
| 300 | 41% | 39% | 57% | 32% | 48% | 38% |

Texture, absorption, anomalous scattering and diffuse scattering are left out. In S875 41% of the rms force at 300 K isn't harmonic, so its values at that temperature and above are rough. No separate long-range electric term is added to the phonons, so the splitting of longitudinal from transverse optical modes is missing at Γ and rough near it.
